# Simulated properties of Rb9Ca5Sn4H27, polymorph S2

The nominal charges in Rb9Ca5Sn4H27 are Rb +1, Ca +2, Sn +2 and H -1. A structure search gave the polymorphs and their orderings their names. “The learned potential” is the interatomic potential of that search. These logs supplement a report on the compound, whose other calculations supply the inputs that aren't derived here.

S2, an ordered state, as relaxed in r²SCAN+rVV10 with no U, in fractional coordinates:
P1; a 6.655, b 10.072, c 13.770, α 104.4, β 96.9, γ 98.5
Rb 0.017 0.189 0.867
Rb 0.813 0.355 0.154
Rb 0.256 0.536 0.713
Rb 0.049 0.163 0.500
Rb 0.404 0.025 0.998
Rb 0.568 0.394 0.439
Rb 0.362 0.507 0.153
Rb 0.471 0.949 0.591
Rb 0.858 0.779 0.074
Ca 0.633 0.053 0.264
Ca 0.765 0.779 0.361
Ca 0.271 0.865 0.313
Ca 0.141 0.157 0.225
Ca 0.120 0.572 0.397
Sn 0.967 0.804 0.650
Sn 0.700 0.330 0.700
Sn 0.701 0.828 0.807
Sn 0.582 0.412 0.902
H 0.036 0.662 0.240
H 0.200 0.396 0.287
H 0.272 0.949 0.170
H 0.889 0.234 0.329
H 0.199 0.462 0.512
H 0.663 0.488 0.670
H 0.595 0.245 0.925
H 0.844 0.472 0.969
H 0.137 0.226 0.072
H 0.761 0.775 0.544
H 0.029 0.989 0.655
H 0.376 0.711 0.005
H 0.796 0.054 0.130
H 0.482 0.216 0.210
H 0.348 0.108 0.358
H 0.438 0.250 0.643
H 0.023 0.616 0.885
H 0.925 0.912 0.904
H 0.783 0.555 0.346
H 0.623 0.970 0.409
H 0.423 0.700 0.379
H 0.638 0.998 0.807
H 0.370 0.758 0.056
H 0.042 0.683 0.871
H 0.552 0.802 0.225
H 0.951 0.950 0.294
H 0.103 0.818 0.437
Rb has 4 to 11 H at 2.63–3.28 Å (uncounted ones from 3.17); Ca has 6 to 8 H at 2.20–2.70 Å (uncounted ones from 2.79); Sn has 2 H at 1.78–1.82 Å; H–H contacts of 0.75–0.76 Å.
By those neighbours, the Rb polyhedra share corners, edges and faces with one another and form a three-dimensional network; the Ca polyhedra share corners, edges and faces with one another and form sheets; no two Sn share an anion. All the bonds between cations and anions together form a three-dimensional network.

A calculation below may use another cell or other axes, or relax the structure again.

## Thermal expansion and heat capacity of polymorph S2

The phonons here are calculated in the learned interatomic potential that was used for the structure search.

A harmonic crystal doesn't expand. A real one does because its frequencies change with strain, so that straining it can lower the phonons' free energy at the cost of some elastic energy. Two routes are taken. The first expands to first order about the static structure, which gives every direction. The second finds the least of the free energy over several volumes, which also gives the bulk modulus against temperature, but it keeps the static shape of the cell at each volume. Neither includes the change of frequency that the phonons' own amplitudes bring.

### Polymorph S2

The structure (P1, 45 atoms) was taken from DFT and relaxed again in the learned potential, since phonons need a structure at rest in the forces that are used. Its volume went from 19.380 to 19.259 Å³ per atom, a change of −0.6%, and the furthest that an atom moved within the cell was 0.064 Å. The conventional cell is then a = 6.649, b = 10.058 and c = 13.700 Å, with α = 104.3°, β = 96.8° and γ = 98.5°.

The force constants come from moving each of the 45 atoms of the primitive cell by ±0.02 Å along three axes, in a supercell of 360 atoms whose shortest repeat is 20.0 Å. On a mesh of 10×6×6 wave vectors, which avoids Γ, the frequencies reach 129.06 THz and average 16.36 THz. The lowest is 0.12 THz, so none is imaginary.

The mesh's modes are spread as follows, per atom of the crystal. Each mode is divided among the elements by their shares of its kinetic energy.

| Frequency (THz) | All | H | Ca | Rb | Sn |
| --- | --- | --- | --- | --- | --- |
| 0.00 to 4.30 | 0.9598 | 0.0340 | 0.1192 | 0.5871 | 0.2194 |
| 4.30 to 8.61 | 0.3973 | 0.1389 | 0.2033 | 0.0115 | 0.0436 |
| 8.61 to 12.91 | 0.1432 | 0.1410 | 0.0012 | 0.0005 | 0.0004 |
| 12.91 to 17.21 | 0.2790 | 0.2751 | 0.0025 | 0.0003 | 0.0010 |
| 17.21 to 21.51 | 0.2874 | 0.2844 | 0.0024 | 0.0002 | 0.0004 |
| 21.51 to 25.82 | 0.3111 | 0.3084 | 0.0020 | 0.0001 | 0.0006 |
| 25.82 to 30.12 | 0.2333 | 0.2318 | 0.0015 | 0.0001 | 0.0000 |
| 30.12 to 34.42 | 0.1444 | 0.1433 | 0.0011 | 0.0000 | 0.0000 |
| 34.42 to 38.72 | 0.0222 | 0.0221 | 0.0001 | 0.0000 | 0.0000 |
| 43.03 to 47.33 | 0.0889 | 0.0882 | 0.0000 | 0.0000 | 0.0007 |
| 47.33 to 51.63 | 0.0889 | 0.0883 | 0.0000 | 0.0000 | 0.0006 |
| 124.77 to 129.08 | 0.0444 | 0.0444 | 0.0000 | 0.0000 | 0.0000 |

#### Heat capacity and entropy

With x = hν/kT, a mode adds k·x²eˣ/(eˣ − 1)² to the heat capacity, k[x/(eˣ − 1) − ln(1 − e⁻ˣ)] to the entropy, and hν/2 + kT ln(1 − e⁻ˣ) to the free energy. These are averaged over the mesh, and given per atom. The mean square frequency is 622.75 THz², which corresponds to a Debye temperature of (h/k)·√(5⟨ν²⟩/3) = 1546 K.

| T (K) | Free energy (meV) | Energy (meV) | Entropy (k) | Cv (k) | Cv (J/(g K)) |
| --- | --- | --- | --- | --- | --- |
| 0 | 101.50 | 101.50 | 0.0000 | 0.0000 | 0.0000 |
| 30 | 101.27 | 101.96 | 0.2647 | 0.4605 | 0.1171 |
| 40 | 100.98 | 102.42 | 0.4198 | 0.6182 | 0.1572 |
| 50 | 100.55 | 103.01 | 0.5716 | 0.7420 | 0.1886 |
| 75 | 98.94 | 104.87 | 0.9174 | 0.9626 | 0.2447 |
| 100 | 96.63 | 107.11 | 1.2165 | 1.1173 | 0.2841 |
| 125 | 93.72 | 109.66 | 1.4797 | 1.2440 | 0.3163 |
| 150 | 90.27 | 112.47 | 1.7168 | 1.3590 | 0.3455 |
| 200 | 81.95 | 118.79 | 2.1375 | 1.5726 | 0.3998 |
| 250 | 71.92 | 125.99 | 2.5095 | 1.7656 | 0.4489 |
| 300 | 60.37 | 133.97 | 2.8467 | 1.9341 | 0.4917 |
| 350 | 47.43 | 142.62 | 3.1560 | 2.0775 | 0.5282 |
| 400 | 33.21 | 151.84 | 3.4415 | 2.1979 | 0.5588 |
| 450 | 17.81 | 161.53 | 3.7063 | 2.2985 | 0.5844 |
| 500 | 1.30 | 171.62 | 3.9530 | 2.3827 | 0.6058 |
| 600 | −34.73 | 192.75 | 4.3996 | 2.5129 | 0.6389 |
| 700 | −74.38 | 214.82 | 4.7944 | 2.6063 | 0.6626 |
| 800 | −117.24 | 237.59 | 5.1471 | 2.6750 | 0.6801 |
| 900 | −162.99 | 260.88 | 5.4653 | 2.7268 | 0.6933 |
| 1000 | −211.35 | 284.56 | 5.7547 | 2.7669 | 0.7034 |

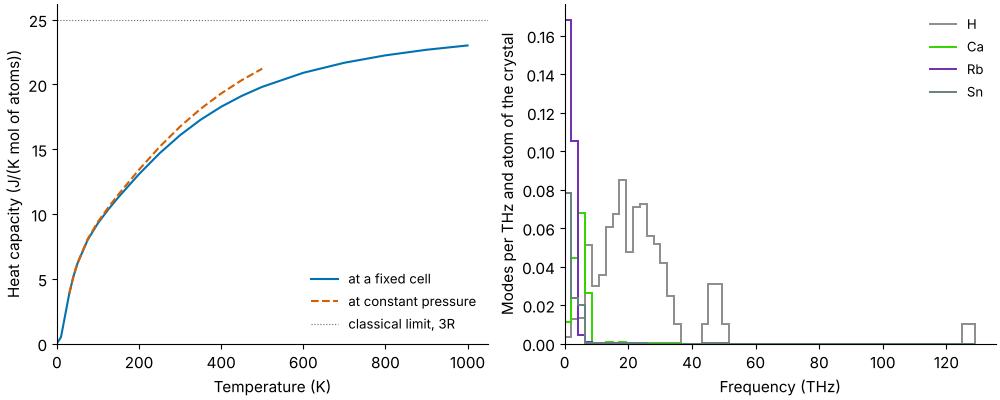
The lattice's heat capacity in S2 (left), and the density of the phonons from which it comes, divided among the elements by their shares of each mode's kinetic energy (right). The curve at constant pressure ends before the strain from warming passes 1.7% in the mean or 3% in one direction.

#### Stiffness

The cell was strained by ±0.6% in each of the six Voigt directions, with shears as engineering strains, and its atoms were relaxed each time. x, y and z are the Cartesian axes in which the conventional cell's unit vectors are a = (1.000, 0.000, 0.000), b = (−0.148, 0.989, −0.001), c = (−0.119, −0.266, 0.957). Stresses are in GPa, and positive in tension.

| Strain | xx | yy | zz | yz | xz | xy | Energy (meV/atom) | Largest shift (Å) |
| --- | --- | --- | --- | --- | --- | --- | --- | --- |
| +xx | 0.152 | 0.088 | 0.046 | −0.020 | 0.002 | 0.002 | 0.055 | 0.047 |
| −xx | −0.159 | −0.092 | −0.049 | 0.018 | −0.002 | 0.000 | 0.057 | 0.040 |
| +yy | 0.090 | 0.137 | 0.056 | 0.000 | 0.003 | −0.018 | 0.049 | 0.031 |
| −yy | −0.091 | −0.142 | −0.059 | 0.000 | −0.003 | 0.020 | 0.050 | 0.026 |
| +zz | 0.048 | 0.055 | 0.176 | −0.015 | −0.007 | 0.004 | 0.063 | 0.024 |
| −zz | −0.050 | −0.058 | −0.183 | 0.017 | 0.007 | −0.004 | 0.065 | 0.024 |
| +yz | −0.019 | 0.000 | −0.017 | 0.045 | −0.006 | 0.006 | 0.016 | 0.019 |
| −yz | 0.019 | 0.000 | 0.016 | −0.045 | 0.006 | −0.006 | 0.016 | 0.020 |
| +xz | 0.002 | 0.003 | −0.009 | −0.006 | 0.048 | −0.019 | 0.018 | 0.016 |
| −xz | −0.002 | −0.004 | 0.006 | 0.005 | −0.050 | 0.019 | 0.018 | 0.016 |
| +xy | 0.000 | −0.019 | 0.004 | 0.006 | −0.019 | 0.083 | 0.029 | 0.023 |
| −xy | −0.001 | 0.019 | −0.004 | −0.007 | 0.019 | −0.083 | 0.030 | 0.020 |

Each column of the stiffness is the difference between two such stresses over 0.012. So C₁₁ = (0.152 − (−0.159))/0.012 = 25.9 GPa. Making the matrix symmetric and giving it the relaxed structure's symmetry changes no entry by more than 0.2 GPa.

| C (GPa) | xx | yy | zz | yz | xz | xy |
| --- | --- | --- | --- | --- | --- | --- |
| xx | 25.9 | 15.1 | 8.1 | −3.2 | 0.3 | 0.1 |
| yy | 15.1 | 23.2 | 9.5 | 0.0 | 0.6 | −3.2 |
| zz | 8.1 | 9.5 | 29.9 | −2.7 | −1.2 | 0.6 |
| yz | −3.2 | 0.0 | −2.7 | 7.5 | −1.0 | 1.1 |
| xz | 0.3 | 0.6 | −1.2 | −1.0 | 8.2 | −3.2 |
| xy | 0.1 | −3.2 | 0.6 | 1.1 | −3.2 | 13.9 |

Its least eigenvalue is 5.0 GPa, so it resists every strain. Its inverse is the compliance S, and one over the sum of S's upper left nine entries is the static bulk modulus under even pressure, 15.5 GPa.

#### Grüneisen parameters

The force constants were calculated again in each of the twelve strained cells. A mode with eigenvector e and angular frequency ω then has γᵢ = −⟨e|∂D/∂εᵢ|e⟩/(2ω²) = −∂ln ω/∂εᵢ, where D is the dynamical matrix, and its volume parameter is the mean of γ along x, y and z. The optical modes at Γ are these. Modes within 0.005 THz share their mean. No separate long-range electric term is added to the phonons, so the splitting of longitudinal from transverse optical modes is missing at Γ and rough near it.

| Mode | THz | Mostly | γ xx | γ yy | γ zz | γ volume |
| --- | --- | --- | --- | --- | --- | --- |
| 4 | 0.71 | Rb 68% | −3.75 | 1.77 | −1.20 | −1.06 |
| 5 | 0.90 | Rb 60% | 2.36 | 0.45 | 2.78 | 1.86 |
| 6 | 0.94 | Sn 55% | 0.23 | 0.97 | 1.90 | 1.03 |
| 7 | 1.06 | Sn 48% | 2.48 | 0.14 | 1.25 | 1.29 |
| 8 | 1.17 | Sn 75% | 0.82 | 3.57 | 1.67 | 2.02 |
| 9 | 1.22 | Sn 57% | 1.38 | 0.09 | 2.86 | 1.44 |
| 10 | 1.32 | Sn 58% | 2.22 | 0.80 | 1.55 | 1.52 |
| 11 | 1.40 | Rb 54% | 0.98 | 1.18 | 1.19 | 1.12 |
| 12 | 1.43 | Rb 77% | 0.74 | 1.89 | 2.12 | 1.58 |
| 13 | 1.55 | Rb 67% | 1.21 | 1.89 | 2.05 | 1.72 |
| 14 | 1.59 | Rb 70% | 2.25 | 1.45 | 1.38 | 1.70 |
| 15 | 1.65 | Rb 77% | 1.64 | 0.85 | 2.06 | 1.52 |
| 16 | 1.68 | Rb 78% | 1.63 | 1.21 | 1.85 | 1.56 |
| 17 | 1.75 | Rb 75% | 1.51 | 0.70 | 1.75 | 1.32 |
| 18 | 1.78 | Rb 64% | 1.39 | 2.00 | 1.29 | 1.56 |
| 19 | 1.83 | Rb 84% | 2.09 | 1.03 | 2.40 | 1.84 |
| 20 | 1.90 | Rb 70% | 1.09 | 1.68 | 2.48 | 1.75 |
| 21 | 1.96 | Rb 82% | 1.44 | 1.31 | 2.84 | 1.86 |
| 22 | 1.99 | Rb 60% | 0.97 | 1.64 | 1.83 | 1.48 |
| 23 | 2.00 | Rb 71% | 1.24 | 1.12 | 2.51 | 1.62 |
| 24 | 2.11 | Rb 88% | 1.93 | 0.74 | 2.56 | 1.74 |
| 25 | 2.11 | Rb 85% | 1.93 | 0.74 | 2.56 | 1.74 |
| 26 | 2.17 | Rb 88% | 1.09 | 1.61 | 1.93 | 1.54 |
| 27 | 2.23 | Rb 87% | 1.50 | 1.22 | 2.03 | 1.58 |
| 28 | 2.24 | Rb 67% | 0.85 | 1.49 | 1.97 | 1.44 |
| 29 | 2.30 | Rb 85% | 2.04 | 0.94 | 2.67 | 1.88 |
| 30 | 2.34 | Rb 93% | 1.16 | 2.03 | 1.96 | 1.72 |
| 31 | 2.37 | Rb 82% | 1.49 | 1.10 | 2.31 | 1.63 |
| 32 | 2.41 | Rb 82% | 1.42 | 1.13 | 2.17 | 1.57 |
| 33 | 2.51 | Rb 68% | 1.82 | 1.25 | 1.59 | 1.56 |
| 34 | 2.65 | Rb 84% | 1.47 | 1.45 | 1.20 | 1.37 |
| 35 | 2.73 | Rb 71% | 1.75 | 1.02 | 1.77 | 1.51 |
| 36 | 2.83 | Rb 50% | 1.12 | 0.90 | 1.15 | 1.06 |
| 37 | 2.93 | Rb 64% | 1.34 | 1.35 | 1.33 | 1.34 |
| 38 | 2.95 | Rb 61% | 0.87 | 1.18 | 1.07 | 1.04 |
| 39 | 3.15 | Ca 59% | 1.63 | 0.41 | 1.78 | 1.27 |
| 40 | 3.53 | Ca 67% | 1.39 | 0.69 | 2.72 | 1.60 |
| 41 | 3.85 | Ca 75% | 1.43 | 0.85 | 1.03 | 1.11 |
| 42 | 3.89 | H 85% | 4.54 | 0.27 | 1.66 | 2.16 |
| 43 | 4.05 | Ca 79% | 0.98 | 0.84 | 0.70 | 0.84 |
| 44 | 4.33 | Ca 77% | 0.67 | 0.33 | 1.10 | 0.70 |
| 45 | 4.42 | Ca 88% | 1.10 | 0.09 | 0.90 | 0.70 |
| 46 | 4.47 | Sn 92% | 0.52 | 0.40 | 1.05 | 0.66 |
| 47 | 4.63 | Sn 95% | 0.60 | 0.49 | 1.42 | 0.84 |
| 48 | 4.81 | Ca 90% | 0.85 | 0.14 | 0.88 | 0.62 |
| 49 | 4.86 | Ca 94% | 1.00 | 0.47 | 0.28 | 0.58 |
| 50 | 5.30 | Ca 92% | 0.40 | 2.24 | 0.19 | 0.95 |
| 51 | 5.95 | Ca 77% | 0.56 | 1.52 | 0.64 | 0.91 |
| 52 | 5.98 | H 80% | 1.32 | 2.50 | 1.66 | 1.83 |
| 53 | 6.16 | Ca 91% | 2.20 | 0.15 | 0.36 | 0.90 |
| 54 | 6.37 | Ca 95% | 2.12 | 0.52 | 0.43 | 1.02 |
| 55 | 6.73 | H 98% | 1.85 | 3.48 | 1.55 | 2.30 |
| 56 | 7.10 | H 79% | 3.46 | 0.15 | 0.30 | 1.30 |
| 57 | 7.38 | Ca 84% | 2.27 | 0.56 | 0.39 | 1.08 |
| 58 | 7.56 | H 95% | 3.27 | 0.59 | 2.01 | 1.96 |
| 59 | 7.89 | H 96% | 2.22 | 2.03 | 0.92 | 1.72 |
| 60 | 8.09 | Ca 91% | 1.60 | 0.40 | 0.41 | 0.81 |
| 61 | 8.15 | H 96% | −0.34 | 3.32 | 1.10 | 1.36 |
| 62 | 8.65 | H 99% | 1.40 | 2.48 | 1.57 | 1.81 |
| 63 | 9.94 | H 99% | 3.12 | 1.49 | 1.39 | 2.00 |
| 64 | 10.35 | H 99% | 1.97 | 0.96 | 3.09 | 2.01 |
| 65 | 11.43 | H 95% | 1.41 | 1.47 | 1.63 | 1.50 |
| 66 | 11.65 | H 99% | 0.75 | 1.56 | 0.35 | 0.89 |
| 67 | 11.99 | H 99% | 1.01 | 0.95 | 1.09 | 1.02 |
| 68 | 12.41 | H 98% | 0.41 | 0.47 | 1.81 | 0.90 |
| 69 | 13.27 | H 99% | −0.10 | 1.07 | 0.57 | 0.51 |
| 70 | 13.48 | H 99% | 1.02 | 0.86 | 1.51 | 1.13 |
| 71 | 13.69 | H 98% | 0.88 | 0.99 | 1.28 | 1.05 |
| 72 | 14.11 | H 98% | 0.59 | 0.59 | 1.35 | 0.85 |
| 73 | 14.62 | H 99% | 1.39 | 0.17 | 1.34 | 0.97 |
| 74 | 15.01 | H 99% | 1.23 | 1.49 | −0.33 | 0.80 |
| 75 | 16.08 | H 98% | 1.40 | 0.26 | 1.07 | 0.91 |
| 76 | 16.16 | H 98% | 1.35 | 0.15 | 1.31 | 0.94 |
| 77 | 16.30 | H 99% | 1.29 | 0.54 | 0.82 | 0.88 |
| 78 | 16.70 | H 99% | 0.95 | 0.52 | 0.97 | 0.81 |
| 79 | 16.83 | H 99% | 1.02 | 1.13 | 0.84 | 1.00 |
| 80 | 16.94 | H 98% | 0.50 | 1.16 | 0.69 | 0.78 |
| 81 | 17.28 | H 99% | 1.88 | 0.55 | 0.72 | 1.05 |
| 82 | 17.47 | H 99% | 0.14 | 0.43 | 0.58 | 0.38 |
| 83 | 17.65 | H 99% | 2.29 | 0.35 | 0.73 | 1.12 |
| 84 | 17.91 | H 98% | 1.17 | 1.14 | 0.40 | 0.90 |
| 85 | 18.22 | H 99% | 1.92 | 0.75 | 0.58 | 1.09 |
| 86 | 18.38 | H 99% | 0.82 | 0.72 | 0.39 | 0.64 |
| 87 | 18.67 | H 99% | 2.11 | 0.50 | 0.48 | 1.03 |
| 88 | 18.84 | H 99% | 1.88 | 0.76 | 0.40 | 1.01 |
| 89 | 19.19 | H 99% | 1.01 | 0.49 | 0.94 | 0.82 |
| 90 | 19.73 | H 99% | 0.36 | 0.16 | 1.44 | 0.65 |
| 91 | 19.94 | H 99% | 0.26 | 0.30 | 1.33 | 0.63 |
| 92 | 20.29 | H 99% | 1.07 | 0.58 | 0.89 | 0.85 |
| 93 | 20.70 | H 99% | 1.05 | 0.22 | 0.65 | 0.64 |
| 94 | 21.69 | H 99% | 0.55 | 0.55 | 0.12 | 0.41 |
| 95 | 22.32 | H 99% | 0.47 | 0.44 | 0.29 | 0.40 |
| 96 | 22.61 | H 99% | 0.48 | 1.30 | 0.12 | 0.63 |
| 97 | 22.71 | H 99% | 1.27 | 0.80 | 0.42 | 0.83 |
| 98 | 22.91 | H 99% | 0.91 | 0.76 | 0.68 | 0.78 |
| 99 | 23.32 | H 99% | −0.20 | 0.45 | 0.09 | 0.11 |
| 100 | 23.54 | H 99% | −0.12 | 0.64 | 0.30 | 0.27 |
| 101 | 23.78 | H 99% | 0.88 | 0.70 | 0.41 | 0.66 |
| 102 | 24.06 | H 99% | 0.35 | 0.43 | 0.56 | 0.45 |
| 103 | 24.22 | H 99% | 1.40 | 0.44 | 0.34 | 0.73 |
| 104 | 24.39 | H 99% | 0.25 | 0.31 | 0.36 | 0.31 |
| 105 | 24.89 | H 99% | 0.51 | 0.89 | 0.35 | 0.59 |
| 106 | 25.07 | H 99% | 0.49 | 0.53 | 1.21 | 0.74 |
| 107 | 25.42 | H 100% | 1.04 | 0.36 | 0.66 | 0.69 |
| 108 | 26.08 | H 99% | 0.66 | 1.07 | 0.64 | 0.79 |
| 109 | 26.18 | H 99% | 0.57 | 0.73 | 1.03 | 0.78 |
| 110 | 27.01 | H 99% | 0.44 | 0.63 | 0.68 | 0.58 |
| 111 | 27.36 | H 100% | 0.96 | 0.52 | 0.52 | 0.67 |
| 112 | 27.95 | H 100% | 0.80 | 0.72 | 0.28 | 0.60 |
| 113 | 28.16 | H 99% | 0.63 | 0.66 | 0.35 | 0.55 |
| 114 | 28.61 | H 99% | 0.88 | 0.85 | 0.43 | 0.72 |
| 115 | 29.15 | H 99% | 0.71 | 0.80 | 0.22 | 0.57 |
| 116 | 29.35 | H 99% | 1.26 | 0.39 | 0.20 | 0.62 |
| 117 | 29.69 | H 99% | 0.85 | 0.61 | 0.30 | 0.59 |
| 118 | 29.83 | H 99% | 1.83 | 0.20 | 0.22 | 0.75 |
| 119 | 30.39 | H 99% | 0.71 | 0.91 | 0.31 | 0.65 |
| 120 | 30.84 | H 100% | 0.84 | 0.77 | 0.43 | 0.68 |
| 121 | 31.29 | H 100% | 1.00 | 0.40 | 0.30 | 0.57 |
| 122 | 31.68 | H 99% | 0.44 | 0.93 | 0.66 | 0.68 |
| 123 | 32.73 | H 99% | 0.39 | 0.46 | 0.36 | 0.40 |
| 124 | 33.63 | H 99% | 1.15 | 0.81 | −0.13 | 0.61 |
| 125 | 35.14 | H 100% | 0.52 | 1.56 | −0.10 | 0.66 |
| 126 | 45.02 | H 99% | 0.08 | 0.34 | −0.12 | 0.10 |
| 127 | 46.21 | H 99% | −0.09 | 0.21 | 0.23 | 0.12 |
| 128 | 46.52 | H 99% | −0.22 | 0.26 | 0.25 | 0.10 |
| 129 | 46.83 | H 99% | −0.08 | 0.13 | 0.47 | 0.17 |
| 130 | 47.78 | H 99% | 0.16 | 0.07 | 0.61 | 0.28 |
| 131 | 48.01 | H 99% | 0.06 | −0.01 | 0.81 | 0.29 |
| 132 | 48.93 | H 99% | 0.15 | 0.29 | 0.51 | 0.32 |
| 133 | 50.28 | H 99% | 0.00 | 0.17 | 0.26 | 0.14 |
| 134 | 126.83 | H 100% | −0.05 | −0.06 | 0.03 | −0.03 |
| 135 | 129.06 | H 100% | −0.02 | 0.00 | −0.01 | −0.01 |

Over the whole mesh, with the branches numbered by frequency at each wave vector:

| Branch | Range (THz) | Mean γ | Its standard deviation | Heat capacity at 300 K (k) | Mostly |
| --- | --- | --- | --- | --- | --- |
| 1 | 0.12 to 0.73 | 0.58 | 0.61 | 0.999 | Rb 55% |
| 2 | 0.20 to 0.80 | 0.90 | 0.53 | 0.999 | Rb 53% |
| 3 | 0.37 to 0.91 | 0.76 | 0.55 | 0.999 | Rb 52% |
| 4 | 0.71 to 1.02 | 1.19 | 0.58 | 0.998 | Sn 50% |
| 5 | 0.79 to 1.08 | 1.32 | 0.36 | 0.998 | Sn 47% |
| 6 | 0.92 to 1.15 | 1.53 | 0.31 | 0.998 | Sn 55% |
| 7 | 1.04 to 1.25 | 1.48 | 0.32 | 0.997 | Sn 52% |
| 8 | 1.10 to 1.28 | 1.49 | 0.28 | 0.997 | Sn 55% |
| 9 | 1.19 to 1.35 | 1.55 | 0.29 | 0.996 | Rb 52% |
| 10 | 1.26 to 1.39 | 1.57 | 0.29 | 0.996 | Rb 51% |
| 11 | 1.33 to 1.45 | 1.64 | 0.27 | 0.996 | Rb 57% |
| 12 | 1.38 to 1.51 | 1.51 | 0.24 | 0.995 | Rb 65% |
| 13 | 1.47 to 1.58 | 1.61 | 0.18 | 0.995 | Rb 71% |
| 14 | 1.52 to 1.61 | 1.51 | 0.17 | 0.995 | Rb 72% |
| 15 | 1.58 to 1.65 | 1.55 | 0.14 | 0.994 | Rb 77% |
| 16 | 1.63 to 1.72 | 1.56 | 0.15 | 0.994 | Rb 78% |
| 17 | 1.69 to 1.78 | 1.51 | 0.16 | 0.994 | Rb 77% |
| 18 | 1.72 to 1.84 | 1.51 | 0.13 | 0.993 | Rb 77% |
| 19 | 1.80 to 1.88 | 1.51 | 0.14 | 0.993 | Rb 77% |
| 20 | 1.83 to 1.92 | 1.58 | 0.12 | 0.992 | Rb 79% |
| 21 | 1.90 to 1.98 | 1.54 | 0.13 | 0.992 | Rb 78% |
| 22 | 1.93 to 2.03 | 1.59 | 0.11 | 0.992 | Rb 80% |
| 23 | 1.99 to 2.07 | 1.54 | 0.14 | 0.991 | Rb 80% |
| 24 | 2.03 to 2.11 | 1.61 | 0.13 | 0.991 | Rb 80% |
| 25 | 2.07 to 2.15 | 1.56 | 0.13 | 0.991 | Rb 81% |
| 26 | 2.13 to 2.19 | 1.56 | 0.14 | 0.990 | Rb 80% |
| 27 | 2.16 to 2.24 | 1.51 | 0.14 | 0.990 | Rb 80% |
| 28 | 2.20 to 2.29 | 1.53 | 0.15 | 0.989 | Rb 82% |
| 29 | 2.25 to 2.34 | 1.65 | 0.15 | 0.989 | Rb 81% |
| 30 | 2.31 to 2.40 | 1.59 | 0.15 | 0.988 | Rb 86% |
| 31 | 2.36 to 2.47 | 1.60 | 0.11 | 0.988 | Rb 83% |
| 32 | 2.41 to 2.54 | 1.56 | 0.10 | 0.987 | Rb 83% |
| 33 | 2.50 to 2.59 | 1.54 | 0.16 | 0.986 | Rb 78% |
| 34 | 2.56 to 2.66 | 1.50 | 0.11 | 0.986 | Rb 72% |
| 35 | 2.67 to 2.77 | 1.30 | 0.13 | 0.984 | Rb 78% |
| 36 | 2.82 to 2.86 | 1.07 | 0.04 | 0.983 | Rb 51% |
| 37 | 2.92 to 2.98 | 1.33 | 0.06 | 0.982 | Rb 61% |
| 38 | 2.95 to 3.31 | 1.35 | 0.19 | 0.979 | Ca 51% |
| 39 | 3.14 to 3.55 | 1.12 | 0.21 | 0.977 | Ca 66% |
| 40 | 3.49 to 3.93 | 1.41 | 0.32 | 0.972 | Ca 68% |
| 41 | 3.79 to 4.01 | 1.75 | 0.53 | 0.968 | H 49% |
| 42 | 3.89 to 4.17 | 1.48 | 0.55 | 0.966 | Ca 53% |
| 43 | 4.03 to 4.26 | 0.88 | 0.13 | 0.964 | Ca 81% |
| 44 | 4.25 to 4.44 | 0.79 | 0.10 | 0.961 | Ca 76% |
| 45 | 4.41 to 4.48 | 0.67 | 0.04 | 0.959 | Sn 67% |
| 46 | 4.47 to 4.61 | 0.71 | 0.07 | 0.957 | Ca 60% |
| 47 | 4.61 to 4.64 | 0.83 | 0.03 | 0.956 | Sn 85% |
| 48 | 4.69 to 4.86 | 0.77 | 0.15 | 0.953 | Ca 90% |
| 49 | 4.82 to 4.97 | 0.68 | 0.07 | 0.951 | Ca 90% |
| 50 | 5.02 to 5.30 | 0.80 | 0.08 | 0.945 | Ca 92% |
| 51 | 5.27 to 6.01 | 1.06 | 0.33 | 0.934 | Ca 81% |
| 52 | 5.87 to 6.11 | 1.34 | 0.38 | 0.927 | Ca 60% |
| 53 | 6.00 to 6.24 | 1.50 | 0.47 | 0.925 | H 52% |
| 54 | 6.18 to 6.64 | 0.96 | 0.05 | 0.916 | Ca 93% |
| 55 | 6.66 to 6.75 | 2.17 | 0.05 | 0.909 | H 96% |
| 56 | 6.97 to 7.10 | 1.30 | 0.05 | 0.901 | H 75% |
| 57 | 7.28 to 7.48 | 0.95 | 0.09 | 0.892 | Ca 81% |
| 58 | 7.54 to 7.66 | 1.85 | 0.06 | 0.886 | H 96% |
| 59 | 7.81 to 7.91 | 1.56 | 0.22 | 0.878 | H 82% |
| 60 | 7.88 to 8.11 | 0.93 | 0.24 | 0.874 | Ca 79% |
| 61 | 8.13 to 8.31 | 1.53 | 0.05 | 0.867 | H 97% |
| 62 | 8.60 to 8.77 | 1.81 | 0.03 | 0.854 | H 99% |
| 63 | 9.93 to 9.95 | 1.99 | 0.01 | 0.813 | H 99% |
| 64 | 10.35 to 10.39 | 2.05 | 0.04 | 0.799 | H 99% |
| 65 | 11.12 to 11.73 | 1.18 | 0.23 | 0.760 | H 96% |
| 66 | 11.65 to 11.98 | 0.94 | 0.08 | 0.750 | H 98% |
| 67 | 11.97 to 12.06 | 1.08 | 0.05 | 0.742 | H 99% |
| 68 | 12.46 to 13.23 | 0.99 | 0.07 | 0.711 | H 98% |
| 69 | 13.27 to 13.36 | 0.54 | 0.03 | 0.695 | H 99% |
| 70 | 13.45 to 13.65 | 1.13 | 0.07 | 0.687 | H 99% |
| 71 | 13.66 to 13.90 | 1.05 | 0.09 | 0.678 | H 98% |
| 72 | 13.96 to 14.28 | 0.91 | 0.07 | 0.665 | H 98% |
| 73 | 14.56 to 14.82 | 1.04 | 0.08 | 0.644 | H 99% |
| 74 | 14.99 to 15.20 | 0.80 | 0.08 | 0.629 | H 99% |
| 75 | 15.21 to 16.10 | 0.96 | 0.09 | 0.607 | H 99% |
| 76 | 15.86 to 16.32 | 0.93 | 0.05 | 0.590 | H 99% |
| 77 | 16.28 to 16.44 | 0.90 | 0.05 | 0.582 | H 99% |
| 78 | 16.49 to 16.71 | 0.86 | 0.05 | 0.573 | H 99% |
| 79 | 16.69 to 16.88 | 0.84 | 0.07 | 0.568 | H 99% |
| 80 | 16.84 to 17.15 | 1.00 | 0.10 | 0.560 | H 99% |
| 81 | 17.16 to 17.43 | 0.89 | 0.11 | 0.548 | H 99% |
| 82 | 17.41 to 17.53 | 0.43 | 0.13 | 0.542 | H 99% |
| 83 | 17.58 to 17.84 | 1.03 | 0.10 | 0.534 | H 99% |
| 84 | 17.91 to 18.16 | 0.94 | 0.13 | 0.522 | H 99% |
| 85 | 18.19 to 18.39 | 0.81 | 0.11 | 0.512 | H 99% |
| 86 | 18.31 to 18.59 | 0.88 | 0.08 | 0.506 | H 99% |
| 87 | 18.62 to 18.89 | 0.83 | 0.10 | 0.497 | H 99% |
| 88 | 18.84 to 19.25 | 0.98 | 0.05 | 0.485 | H 99% |
| 89 | 19.09 to 19.73 | 0.96 | 0.07 | 0.472 | H 99% |
| 90 | 19.61 to 19.92 | 0.66 | 0.08 | 0.460 | H 99% |
| 91 | 19.85 to 20.13 | 0.73 | 0.10 | 0.454 | H 99% |
| 92 | 20.22 to 20.56 | 0.84 | 0.05 | 0.442 | H 99% |
| 93 | 20.68 to 21.49 | 0.64 | 0.03 | 0.423 | H 99% |
| 94 | 21.70 to 21.94 | 0.31 | 0.05 | 0.395 | H 99% |
| 95 | 22.27 to 22.48 | 0.57 | 0.11 | 0.378 | H 99% |
| 96 | 22.38 to 22.69 | 0.62 | 0.06 | 0.374 | H 99% |
| 97 | 22.74 to 23.22 | 0.68 | 0.08 | 0.359 | H 99% |
| 98 | 22.92 to 23.33 | 0.50 | 0.24 | 0.354 | H 99% |
| 99 | 23.29 to 23.55 | 0.35 | 0.18 | 0.348 | H 99% |
| 100 | 23.55 to 23.69 | 0.37 | 0.09 | 0.342 | H 99% |
| 101 | 23.73 to 23.95 | 0.53 | 0.07 | 0.336 | H 99% |
| 102 | 23.97 to 24.24 | 0.48 | 0.08 | 0.327 | H 99% |
| 103 | 24.20 to 24.48 | 0.56 | 0.12 | 0.322 | H 99% |
| 104 | 24.37 to 24.74 | 0.55 | 0.08 | 0.316 | H 99% |
| 105 | 24.82 to 25.16 | 0.73 | 0.06 | 0.305 | H 99% |
| 106 | 25.08 to 25.67 | 0.66 | 0.05 | 0.293 | H 99% |
| 107 | 25.43 to 25.79 | 0.65 | 0.05 | 0.288 | H 100% |
| 108 | 25.84 to 26.15 | 0.74 | 0.03 | 0.279 | H 100% |
| 109 | 26.10 to 26.59 | 0.71 | 0.04 | 0.271 | H 99% |
| 110 | 26.79 to 27.38 | 0.61 | 0.04 | 0.255 | H 99% |
| 111 | 27.30 to 27.60 | 0.65 | 0.04 | 0.245 | H 99% |
| 112 | 27.53 to 27.95 | 0.62 | 0.04 | 0.238 | H 100% |
| 113 | 27.67 to 28.20 | 0.61 | 0.03 | 0.233 | H 99% |
| 114 | 28.59 to 28.89 | 0.65 | 0.03 | 0.217 | H 100% |
| 115 | 29.08 to 29.19 | 0.62 | 0.04 | 0.209 | H 99% |
| 116 | 29.30 to 29.63 | 0.57 | 0.05 | 0.204 | H 99% |
| 117 | 29.63 to 29.75 | 0.62 | 0.04 | 0.199 | H 99% |
| 118 | 29.83 to 30.30 | 0.79 | 0.04 | 0.191 | H 99% |
| 119 | 30.36 to 30.68 | 0.68 | 0.09 | 0.184 | H 99% |
| 120 | 30.83 to 31.12 | 0.61 | 0.12 | 0.175 | H 99% |
| 121 | 31.17 to 31.55 | 0.59 | 0.03 | 0.169 | H 100% |
| 122 | 31.62 to 32.45 | 0.62 | 0.06 | 0.157 | H 99% |
| 123 | 32.58 to 32.79 | 0.42 | 0.03 | 0.148 | H 99% |
| 124 | 33.48 to 33.78 | 0.60 | 0.01 | 0.135 | H 99% |
| 125 | 35.13 to 35.28 | 0.66 | 0.01 | 0.114 | H 99% |
| 126 | 45.02 to 45.16 | 0.10 | 0.00 | 0.038 | H 99% |
| 127 | 46.23 to 46.53 | 0.11 | 0.01 | 0.033 | H 99% |
| 128 | 46.48 to 46.78 | 0.14 | 0.02 | 0.032 | H 99% |
| 129 | 46.80 to 47.08 | 0.16 | 0.01 | 0.031 | H 99% |
| 130 | 47.76 to 47.98 | 0.29 | 0.00 | 0.028 | H 99% |
| 131 | 47.98 to 48.24 | 0.28 | 0.01 | 0.027 | H 99% |
| 132 | 48.84 to 49.02 | 0.32 | 0.00 | 0.024 | H 99% |
| 133 | 50.23 to 50.37 | 0.14 | 0.00 | 0.021 | H 99% |
| 134 | 126.82 to 126.83 | −0.03 | 0.00 | 0.000 | H 100% |
| 135 | 129.06 to 129.06 | −0.01 | 0.00 | 0.000 | H 100% |

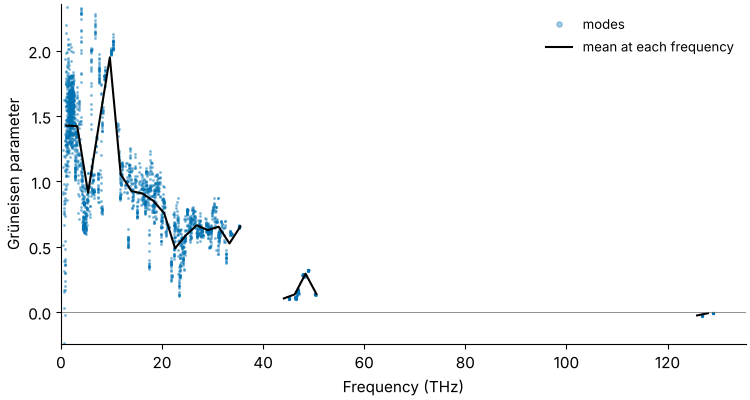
The volume Grüneisen parameters of 2,500 modes of S2 picked at random from the mesh, of which 7 lie outside the plot. A positive one softens as the crystal swells. Modes with a negative one hold 0.4% of the heat capacity at 300 K.

#### Expansion to first order

Warming at a fixed cell builds up a thermal pressure, positive in compression, whose slope with temperature is Σ c·γᵢ/V over the modes, where c is a mode's heat capacity. Letting the cell yield turns that into α = S·Σ c·γ/V. At 300 K, Cv = 1.9341 k per atom and V = 19.259 Å³ per atom, so Cv/V = 1.3866 MPa/K.

| Direction | γ, weighted by heat capacity | Thermal pressure's slope (MPa/K) | α (10⁻⁶/K) |
| --- | --- | --- | --- |
| xx | 1.240 | 1.719 | 46.74 |
| yy | 1.027 | 1.425 | 9.18 |
| zz | 1.328 | 1.842 | 48.51 |
| yz | −0.178 | −0.247 | 10.24 |
| xz | 0.185 | 0.257 | 34.06 |
| xy | −0.146 | −0.202 | −8.12 |

The first three add up to a volume coefficient of 104.4×10⁻⁶/K, and the shears are engineering strains. The tensor's principal values are 7.4, 32.4, 64.7×10⁻⁶/K. Zero-point motion alone swells the static cell by 3.09% in volume. The heat capacity at constant pressure adds T·V·α·C·α, which is 0.0798 k per atom at 300 K.

| T (K) | γ = αBV/Cv | α along a (10⁻⁶/K) | along b | along c | α volume | Volume over the static one (%) | Cp (J/(K mol of atoms)) |
| --- | --- | --- | --- | --- | --- | --- | --- |
| 30 | 1.430 | 5.97 | 4.42 | 11.74 | 30.55 | 3.128 | 3.838 |
| 40 | 1.422 | 10.32 | 4.81 | 15.83 | 40.77 | 3.164 | 5.158 |
| 50 | 1.407 | 14.09 | 4.89 | 18.75 | 48.40 | 3.209 | 6.199 |
| 75 | 1.372 | 21.19 | 5.32 | 23.41 | 61.27 | 3.347 | 8.071 |
| 100 | 1.348 | 26.09 | 6.21 | 26.53 | 69.83 | 3.512 | 9.400 |
| 125 | 1.325 | 29.90 | 7.10 | 29.01 | 76.43 | 3.695 | 10.503 |
| 150 | 1.300 | 33.16 | 7.88 | 31.12 | 81.96 | 3.893 | 11.515 |
| 200 | 1.250 | 38.70 | 9.12 | 34.50 | 91.14 | 4.327 | 13.420 |
| 250 | 1.203 | 43.19 | 10.20 | 37.04 | 98.51 | 4.802 | 15.176 |
| 300 | 1.164 | 46.74 | 11.20 | 38.95 | 104.43 | 5.310 | 16.745 |
| 350 | 1.133 | 49.52 | 12.11 | 40.40 | 109.17 | 5.844 | 18.114 |
| 400 | 1.108 | 51.68 | 12.92 | 41.51 | 112.96 | 6.400 | 19.299 |
| 450 | 1.088 | 53.36 | 13.63 | 42.38 | 116.01 | 6.972 | 20.324 |
| 500 | 1.072 | 54.68 | 14.24 | 43.08 | 118.47 | 7.559 | 21.214 |

Under 30 K the mesh is too coarse for the few modes that count. By 600 K the strain from warming has passed 1.7% in the mean or 3% in one direction, and a theory of first order gives no value.

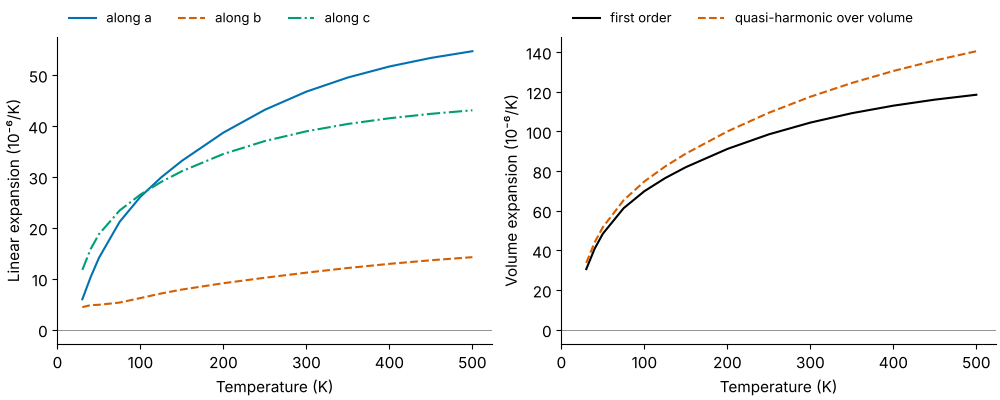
The coefficients of thermal expansion of S2, along the conventional cell's axes to first order (left) and of its volume (right). The first-order curves end before the strain from warming passes 1.7% in the mean or 3% in one direction. The quasi-harmonic curve ends where its least free energy leaves the volumes in the fit, or at 1,000 K.

#### The quasi-harmonic approximation over volume

At each of these volumes the cell's shape and the atoms were relaxed in the static potential, and the phonons were calculated again. Energies are in meV per atom, the static one being measured from the static minimum.

| Change (%) | Volume (Å³/atom) | Static energy | Static pressure (GPa) | Lowest mode (THz) | Mean (THz) | Phonons' free energy at 0 K | 300 K | 600 K | 900 K | In the fit |
| --- | --- | --- | --- | --- | --- | --- | --- | --- | --- | --- |
| −3.5 | 18.585 | 1.22 | 0.602 | 0.14 | 16.700 | 103.60 | 63.96 | −28.83 | −154.56 | yes |
| −2.0 | 18.874 | 0.39 | 0.329 | 0.13 | 16.553 | 102.69 | 62.46 | −31.28 | −158.05 | yes |
| −1.0 | 19.066 | 0.09 | 0.160 | 0.13 | 16.458 | 102.09 | 61.42 | −32.99 | −160.50 | yes |
| 0.0 | 19.259 | 0.00 | 0.000 | 0.12 | 16.361 | 101.50 | 60.37 | −34.74 | −162.99 | yes |
| 1.0 | 19.451 | 0.09 | −0.150 | 0.12 | 16.267 | 100.91 | 59.33 | −36.47 | −165.47 | yes |
| 2.0 | 19.644 | 0.36 | −0.291 | 0.11 | 16.179 | 100.36 | 58.39 | −38.02 | −167.70 | yes |
| 3.5 | 19.933 | 1.06 | −0.490 | 0.11 | 16.054 | 99.59 | 57.10 | −40.13 | −170.71 | yes |
| 5.0 | 20.222 | 2.11 | −0.672 | 0.11 | 15.929 | 98.82 | 55.73 | −42.42 | −173.98 | yes |
| 7.0 | 20.607 | 4.00 | −0.892 | 0.10 | 15.770 | 97.83 | 53.94 | −45.43 | −178.31 | yes |
| 9.5 | 21.088 | 7.05 | −1.132 | 0.09 | 15.572 | 96.60 | 51.66 | −49.29 | −183.88 | yes |

The static energy is fitted by a third-order Birch–Murnaghan curve, which gives the calculated pressures within 0.01 GPa, and the phonons' free energy by a parabola, which misses it at 300 K by at most 0.098 meV per atom. Their sum F is least at the equilibrium volume. There B = V·∂²F/∂V², α = (∂s/∂V)/B with s the entropy, and Cp = Cv + T·V·B·α².

| T (K) | Volume (Å³/atom) | B (GPa) | α volume (10⁻⁶/K) | The same to first order | Cp (J/(K mol of atoms)) |
| --- | --- | --- | --- | --- | --- |
| 0 | 19.8640 | 14.4 | 0.0 | 0.0 | 0.000 |
| 50 | 19.8891 | 14.3 | 51.7 | 48.4 | 6.376 |
| 75 | 19.9185 | 14.2 | 65.3 | 61.3 | 8.238 |
| 100 | 19.9535 | 14.1 | 74.7 | 69.8 | 9.570 |
| 125 | 19.9930 | 14.0 | 82.3 | 76.4 | 10.685 |
| 150 | 20.0355 | 13.9 | 88.8 | 82.0 | 11.714 |
| 200 | 20.1307 | 13.7 | 100.0 | 91.1 | 13.661 |
| 250 | 20.2364 | 13.4 | 109.4 | 98.5 | 15.454 |
| 300 | 20.3516 | 13.1 | 117.5 | 104.4 | 17.051 |
| 350 | 20.4749 | 12.8 | 124.4 | 109.2 | 18.442 |
| 400 | 20.6064 | 12.6 | 130.4 | 113.0 | 19.647 |
| 450 | 20.7434 | 12.3 | 135.7 | 116.0 | 20.690 |
| 500 | 20.8874 | 12.0 | 140.4 | 118.5 | 21.599 |

By 600 K the least free energy has left the volumes in the fit, and no value is given.

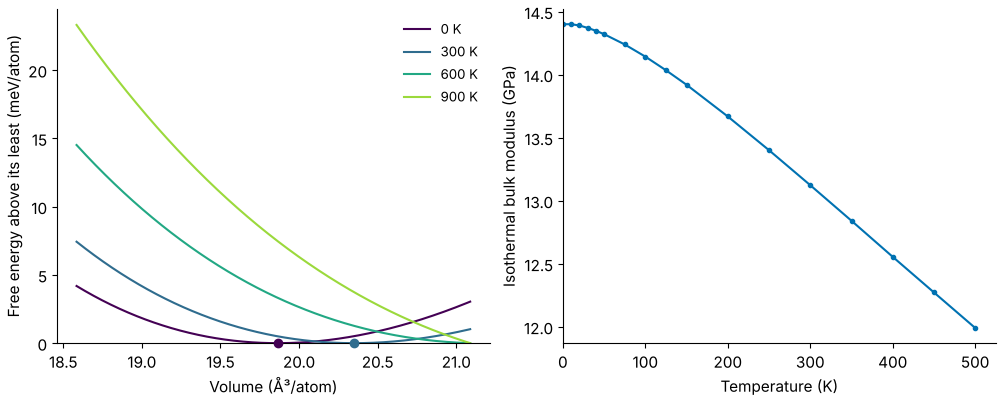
The fitted quasi-harmonic free energy of S2 against volume, each curve measured from its own lowest value, with a dot on each minimum that lies inside the range (left). The bulk modulus is the curvature at the minimum (right).

#### Error bars

The first-order calculation was repeated with a supercell of 180 atoms, a mesh of 8×6×4 and strains of ±1.0%. Its lowest mode is 0.14 THz. At 300 K the two runs give the following.

| Run | α along a (10⁻⁶/K) | along b | along c | α volume | γ = αBV/Cv | Static B (GPa) | Cp (J/(K mol of atoms)) | Entropy (J/(K mol of atoms)) |
| --- | --- | --- | --- | --- | --- | --- | --- | --- |
| Main | 46.74 | 11.20 | 38.95 | 104.43 | 1.16 | 15.46 | 16.74 | 23.67 |
| Repeated | 43.77 | 11.72 | 42.93 | 104.19 | 1.16 | 15.51 | 16.73 | 23.70 |

The fit over volume was repeated without an outer volume.

| Fit | B (GPa) | α volume (10⁻⁶/K) |
| --- | --- | --- |
| All volumes | 13.12 | 117.47 |
| Without the smallest | 13.07 | 118.04 |
| Without the largest | 13.80 | 107.14 |

| Value | Source | Arithmetic | Change |
| --- | --- | --- | --- |
| Volume expansion, first order (10⁻⁶/K) | supercell, mesh and strain | 104.19 − 104.43 | −0.24 |
| Volume expansion, first order (10⁻⁶/K) | the two theories | 117.47 − 104.43 | 13.04 |
| Volume expansion, quasi-harmonic over volume (10⁻⁶/K) | the two theories | 104.43 − 117.47 | −13.04 |
| Volume expansion, quasi-harmonic over volume (10⁻⁶/K) | the fit's range | 107.14 − 117.47 | −10.33 |
| Grüneisen parameter, αBV/Cv | supercell, mesh and strain | 1.16 − 1.16 | 0.00 |
| Grüneisen parameter, αBV/Cv | the two theories | 13.04 × 0.0111, which is BV/Cv in 10⁶ K | 0.14 |
| Cp (J/(K mol of atoms)) | supercell, mesh and strain | 16.73 − 16.74 | −0.01 |
| Cp (J/(K mol of atoms)) | the expansion's bar | 2 × 13.04/104.43 × 0.66, which is Cp − Cv | 0.16 |
| Vibrational entropy (J/(K mol of atoms)) | supercell, mesh and strain | 23.70 − 23.67 | 0.03 |
| Static bulk modulus (GPa) | supercell, mesh and strain | 15.51 − 15.46 | 0.05 |
| Bulk modulus, quasi-harmonic over volume (GPa) | the fit's range | 13.80 − 13.12 | 0.68 |

A value's bar is the root of the sum of the squares of its changes, and at least one in the last place that is printed.

### The polymorph's values

| At 300 K | Value | Error bar | The bar covers |
| --- | --- | --- | --- |
| Volume expansion, first order (10⁻⁶/K) | 104.4 | ±13.0 | supercell, mesh and strain; the two theories |
| Volume expansion, quasi-harmonic over volume (10⁻⁶/K) | 117.5 | ±16.6 | the two theories; the fit's range |
| Grüneisen parameter, αBV/Cv | 1.16 | ±0.14 | supercell, mesh and strain; the two theories |
| Cp (J/(K mol of atoms)) | 16.74 | ±0.16 | supercell, mesh and strain; the expansion's bar |
| Vibrational entropy (J/(K mol of atoms)) | 23.67 | ±0.03 | supercell, mesh and strain |
| Static bulk modulus (GPa) | 15.5 | ±0.1 | supercell, mesh and strain |
| Bulk modulus, quasi-harmonic over volume (GPa) | 13.1 | ±0.7 | the fit's range |
| Cp (J/(g K)) | 0.512 | ±0.005 | supercell, mesh and strain; the expansion's bar |
| Debye temperature of the hot limit, from the mean square frequency (K) | 1546 | not calculated | nothing |

The linear expansion of S2 at 300 K, to first order and in 10⁻⁶/K, is:

| Run | Along a | Along b | Along c | Least principal value | Middle | Greatest |
| --- | --- | --- | --- | --- | --- | --- |
| Main | 46.7 | 11.2 | 39.0 | 7.4 | 32.4 | 64.7 |
| Repeated with other settings | 43.8 | 11.7 | 42.9 | 7.3 | 41.1 | 55.8 |

As a test, six supercells were drawn from the harmonic phonons' own distribution of displacements, with zero-point motion. This is the rms force that the harmonic constants miss in them, as a share of the whole, at the first of 100, 300 and 600 K where it passes 40%. A large share need not shift an element's mean frequency much.

| T (K) | All atoms of S2 | H | Ca | Rb | Sn |
| --- | --- | --- | --- | --- | --- |
| 100 | 74% | 80% | 39% | 45% | 43% |

No bar covers anharmonicity beyond the quasi-harmonic level or the functional's error. In S2 74% of the rms force at 100 K isn't harmonic, so its values at that temperature and above are rough. No separate long-range electric term is added to the phonons, so the splitting of longitudinal from transverse optical modes is missing at Γ and rough near it. Values above room temperature assume that the phase survives.

The route over volume fits a parabola to the phonons' free energy and entropy. On the same volumes, other polynomials give:

| T (K) | Fit | Volume expansion (10⁻⁶/K) | Bulk modulus (GPa) |
| --- | --- | --- | --- |
| 400 | Parabola, as above | 130.4 | 12.6 |
| 400 | Cubic | 160.6 | 10.4 |
| 400 | Quartic | 192.4 | 8.5 |

So these quasi-harmonic values hang on the fit's order, which no bar covers. The higher orders also follow the noise more, so they don't replace the parabola's.

## Powder patterns and thermal motion of polymorph S2

DFT here is VASP in r²SCAN+rVV10.

The phonons here are calculated in the learned interatomic potential that was used for the structure search.

A powder pattern is how a laboratory would recognise the phase. The lines' places follow from the cell by Bragg's law, λ = 2d sin θ, and their strengths from the structure factor F = Σ f·exp(−2π² g·U·g)·exp(2πi g·r), summed over the atoms. Here g is the reciprocal vector of length 1/d, r an atom's place, U its tensor of mean square displacements, and f its scattering strength. For X-rays f starts at the atomic number and falls with sin θ/λ, and for neutrons it's a fixed length, which doesn't grow with the atomic number. Both come from standard tables for neutral, natural atoms. The wavelength is set to λ = 1.5406 Å (copper Kα₁) throughout.

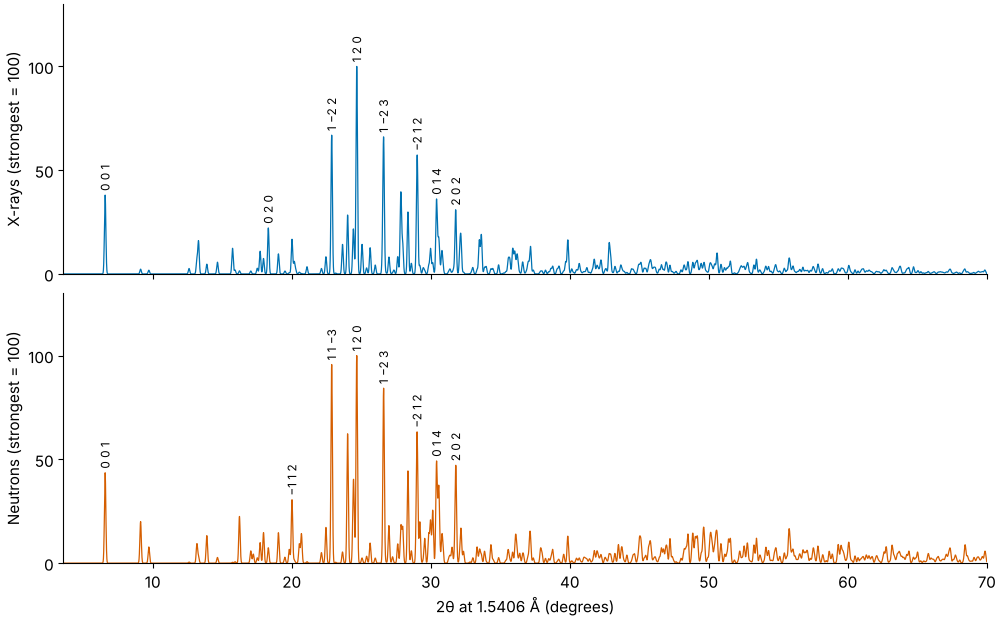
The calculated powder pattern of S2, for X-rays (top) and neutrons (bottom). Lines are given a full width of 0.12°, and some strong peaks are labelled, in the conventional cell of S2, by the reflection that adds the most at their top.

### Polymorph S2

DFT's static cell, in P1, has a = 6.655, b = 10.072 and c = 13.770 Å, with α = 104.4°, β = 96.9° and γ = 98.5°. The thermal strain comes from the learned potential's phonons in twelve strained cells. To first order it is the elastic compliance times Σ E·γ/V, where E is a mode's energy with its zero-point part, γ its Grüneisen tensor and V the volume. At 300 K that gives 2.42%, 0.94% and 1.80% along a, b and c. The cell then has a = 6.816, b = 10.167 and c = 14.018 Å, with α = 104.2°, β = 96.4° and γ = 98.9°, which is 5.4% larger in volume. The fractional coordinates are left as DFT's.

#### Thermal motion

An atom of mass m has U = Σ E·e·e*/(m·ω²), averaged over the mesh's wave vectors and summed over the branches, where E is a mode's energy with its zero-point part and e the atom's part of its eigenvector. These come from the learned potential's harmonic phonons, on a mesh of 10×6×6. A finite mesh misses a little of the longest waves' motion. At 300 K the distinct sites have the following, in Å², with B = 8π²U for the mean.

| Element and Wyckoff letter | x | y | z | Least U | Middle | Greatest | Mean U | B |
| --- | --- | --- | --- | --- | --- | --- | --- | --- |
| H a | 0.0361 | 0.6618 | 0.2399 | 0.0317 | 0.0429 | 0.0830 | 0.0525 | 4.15 |
| H a | 0.2004 | 0.3964 | 0.2866 | 0.0292 | 0.0402 | 0.0501 | 0.0398 | 3.14 |
| H a | 0.2725 | 0.9492 | 0.1696 | 0.0309 | 0.0318 | 0.0419 | 0.0349 | 2.75 |
| H a | 0.8887 | 0.2341 | 0.3290 | 0.0316 | 0.0408 | 0.0428 | 0.0384 | 3.03 |
| H a | 0.1989 | 0.4621 | 0.5119 | 0.0333 | 0.0457 | 0.0737 | 0.0509 | 4.02 |
| H a | 0.6635 | 0.4879 | 0.6698 | 0.0395 | 0.0608 | 0.1284 | 0.0762 | 6.02 |
| H a | 0.5948 | 0.2447 | 0.9252 | 0.0334 | 0.0776 | 0.1557 | 0.0889 | 7.02 |
| H a | 0.8436 | 0.4716 | 0.9693 | 0.0429 | 0.0737 | 0.1378 | 0.0848 | 6.70 |
| H a | 0.1371 | 0.2259 | 0.0723 | 0.0335 | 0.0454 | 0.0510 | 0.0433 | 3.42 |
| H a | 0.7609 | 0.7745 | 0.5443 | 0.0368 | 0.0504 | 0.1435 | 0.0769 | 6.07 |
| H a | 0.0288 | 0.9889 | 0.6548 | 0.0430 | 0.0713 | 0.1603 | 0.0916 | 7.23 |
| H a | 0.3761 | 0.7107 | 0.0048 | 0.0598 | 0.1198 | 0.2605 | 0.1467 | 11.58 |
| H a | 0.7965 | 0.0543 | 0.1302 | 0.0308 | 0.0389 | 0.0402 | 0.0366 | 2.89 |
| H a | 0.4817 | 0.2158 | 0.2096 | 0.0275 | 0.0364 | 0.0577 | 0.0405 | 3.20 |
| H a | 0.3475 | 0.1082 | 0.3576 | 0.0308 | 0.0337 | 0.0391 | 0.0346 | 2.73 |
| H a | 0.4380 | 0.2495 | 0.6428 | 0.0362 | 0.0915 | 0.1330 | 0.0869 | 6.86 |
| H a | 0.0233 | 0.6157 | 0.8853 | 0.0767 | 0.0958 | 0.2198 | 0.1308 | 10.32 |
| H a | 0.9250 | 0.9115 | 0.9037 | 0.0381 | 0.0639 | 0.1016 | 0.0679 | 5.36 |
| H a | 0.7831 | 0.5554 | 0.3457 | 0.0290 | 0.0313 | 0.0713 | 0.0439 | 3.46 |
| H a | 0.6229 | 0.9702 | 0.4089 | 0.0309 | 0.0340 | 0.0454 | 0.0368 | 2.90 |
| H a | 0.4228 | 0.7005 | 0.3790 | 0.0259 | 0.0367 | 0.0743 | 0.0456 | 3.60 |
| H a | 0.6384 | 0.9975 | 0.8073 | 0.0449 | 0.0612 | 0.0858 | 0.0640 | 5.05 |
| H a | 0.3697 | 0.7576 | 0.0562 | 0.0624 | 0.0945 | 0.1937 | 0.1169 | 9.23 |
| H a | 0.0424 | 0.6827 | 0.8706 | 0.0827 | 0.1000 | 0.2017 | 0.1281 | 10.12 |
| H a | 0.5519 | 0.8021 | 0.2253 | 0.0314 | 0.0355 | 0.0402 | 0.0357 | 2.82 |
| H a | 0.9513 | 0.9504 | 0.2942 | 0.0286 | 0.0379 | 0.0454 | 0.0373 | 2.95 |
| H a | 0.1027 | 0.8179 | 0.4374 | 0.0283 | 0.0323 | 0.0465 | 0.0357 | 2.82 |
| Ca a | 0.6331 | 0.0533 | 0.2636 | 0.0130 | 0.0170 | 0.0212 | 0.0170 | 1.34 |
| Ca a | 0.7654 | 0.7786 | 0.3608 | 0.0137 | 0.0156 | 0.0298 | 0.0197 | 1.55 |
| Ca a | 0.2714 | 0.8652 | 0.3130 | 0.0125 | 0.0150 | 0.0198 | 0.0158 | 1.25 |
| Ca a | 0.1409 | 0.1567 | 0.2253 | 0.0137 | 0.0161 | 0.0193 | 0.0164 | 1.29 |
| Ca a | 0.1201 | 0.5725 | 0.3967 | 0.0162 | 0.0181 | 0.0376 | 0.0240 | 1.89 |
| Rb a | 0.0167 | 0.1893 | 0.8672 | 0.0254 | 0.0416 | 0.0628 | 0.0433 | 3.42 |
| Rb a | 0.8131 | 0.3551 | 0.1544 | 0.0206 | 0.0255 | 0.0393 | 0.0285 | 2.25 |
| Rb a | 0.2559 | 0.5364 | 0.7135 | 0.0283 | 0.0350 | 0.0460 | 0.0364 | 2.88 |
| Rb a | 0.0488 | 0.1629 | 0.4997 | 0.0227 | 0.0282 | 0.0342 | 0.0284 | 2.24 |
| Rb a | 0.4045 | 0.0249 | 0.9975 | 0.0243 | 0.0327 | 0.0414 | 0.0328 | 2.59 |
| Rb a | 0.5676 | 0.3941 | 0.4385 | 0.0234 | 0.0309 | 0.0355 | 0.0299 | 2.36 |
| Rb a | 0.3617 | 0.5074 | 0.1533 | 0.0221 | 0.0268 | 0.1061 | 0.0516 | 4.08 |
| Rb a | 0.4707 | 0.9489 | 0.5908 | 0.0280 | 0.0299 | 0.0470 | 0.0350 | 2.76 |
| Rb a | 0.8580 | 0.7792 | 0.0739 | 0.0227 | 0.0285 | 0.0361 | 0.0291 | 2.30 |
| Sn a | 0.9671 | 0.8043 | 0.6497 | 0.0245 | 0.0288 | 0.0468 | 0.0334 | 2.64 |
| Sn a | 0.6999 | 0.3304 | 0.7004 | 0.0199 | 0.0291 | 0.0419 | 0.0303 | 2.39 |
| Sn a | 0.7013 | 0.8279 | 0.8074 | 0.0234 | 0.0354 | 0.0466 | 0.0351 | 2.77 |
| Sn a | 0.5819 | 0.4123 | 0.9021 | 0.0197 | 0.0364 | 0.0602 | 0.0388 | 3.06 |

| T (K) | Mean U of H | Mean U of Ca | Mean U of Rb | Mean U of Sn |
| --- | --- | --- | --- | --- |
| 0 | 0.0307 | 0.0032 | 0.0035 | 0.0029 |
| 100 | 0.0380 | 0.0070 | 0.0121 | 0.0118 |
| 200 | 0.0506 | 0.0126 | 0.0235 | 0.0230 |
| 300 | 0.0654 | 0.0186 | 0.0350 | 0.0344 |
| 400 | 0.0814 | 0.0246 | 0.0466 | 0.0458 |
| 600 | 0.1152 | 0.0366 | 0.0698 | 0.0686 |
| 900 | 0.1678 | 0.0548 | 0.1046 | 0.1029 |

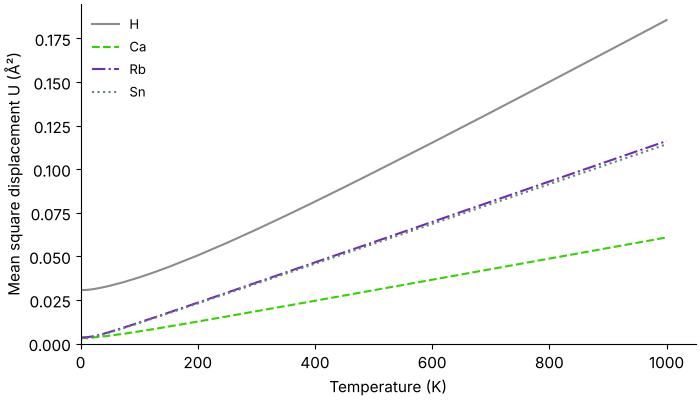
The harmonic mean square displacement along one direction in S2, averaged over directions and over each element's atoms. What remains at 0 K is zero-point motion.

#### The strongest X-ray line, worked through

For 1 2 0, d = 3.6046 Å, so 2θ = 24.68° and sin θ/λ = 0.1387 per Å. Each element's sum is over its atoms in the calculated cell of 45, and holds their phases and thermal factors.

| Element | f (electrons) | Sum, real part | Imaginary part |
| --- | --- | --- | --- |
| H | 0.75 | 3.470 | −3.945 |
| Ca | 16.06 | −0.543 | 1.149 |
| Rb | 32.17 | −6.442 | 4.791 |
| Sn | 44.00 | −2.791 | 1.544 |

Adding f times each sum gives |F| = 411.7 electrons. The line's strength is |F|² times the number of equivalent reflections, 2, times the Lorentz and polarisation factor (1 + cos²2θ)/(sin²θ·cos θ) = 40.9. Neutrons have the same form without the factor 1 + cos²2θ.

#### Lines

From 2θ = 3.1° to 70°, 429 distinct reflections reach 1% of the strongest for X-rays or for neutrons. These are the 150 strongest. Reflections that overlap are listed apart.

| h k l | d (Å) | 2θ (°) | Equivalents | X-ray F (electrons) | X-ray strength (strongest = 100) | Neutron F (fm) | Neutron strength (strongest = 100) |
| --- | --- | --- | --- | --- | --- | --- | --- |
| 0 0 1 | 13.4239 | 6.58 | 2 | 66.2 | 38.2 | 18.1 | 43.6 |
| 0 1 0 | 9.6791 | 9.13 | 2 | 22.7 | 2.3 | 17.0 | 20.0 |
| 0 1 −1 | 9.0895 | 9.72 | 2 | 21.3 | 1.8 | 11.3 | 7.8 |
| 0 0 2 | 6.7119 | 13.18 | 2 | 56.0 | 6.7 | 16.6 | 9.2 |
| 1 0 0 | 6.6533 | 13.30 | 2 | 86.0 | 15.6 | 9.7 | 3.1 |
| 0 1 −2 | 6.3716 | 13.89 | 2 | 24.8 | 1.2 | 16.0 | 7.7 |
| 1 0 −1 | 6.3670 | 13.90 | 2 | 43.0 | 3.6 | 13.7 | 5.7 |
| 1 −1 0 | 6.0382 | 14.66 | 2 | 57.4 | 5.7 | 10.1 | 2.7 |
| 1 0 1 | 5.6244 | 15.74 | 2 | 91.2 | 12.4 | 4.2 | 0.4 |
| −1 1 1 | 5.4535 | 16.24 | 2 | 32.8 | 1.5 | 31.9 | 22.5 |
| 1 1 −1 | 5.1946 | 17.06 | 2 | 33.4 | 1.4 | 17.2 | 5.9 |
| 1 0 −2 | 5.1405 | 17.24 | 2 | 3.4 | 0.0 | 14.9 | 4.4 |
| 0 2 −1 | 4.9996 | 17.73 | 2 | 96.9 | 11.0 | 23.1 | 9.9 |
| 0 1 2 | 4.9320 | 17.97 | 2 | 81.0 | 7.5 | 28.5 | 14.7 |
| 0 2 0 | 4.8395 | 18.32 | 2 | 142.6 | 22.3 | 20.6 | 7.4 |
| 1 1 −2 | 4.6567 | 19.04 | 2 | 98.0 | 9.7 | 30.1 | 14.7 |
| 0 0 3 | 4.4746 | 19.83 | 2 | 25.5 | 0.6 | 21.1 | 6.6 |
| −1 1 2 | 4.4315 | 20.02 | 2 | 135.5 | 16.8 | 45.7 | 30.5 |
| 1 0 2 | 4.3966 | 20.18 | 2 | 79.9 | 5.7 | 10.0 | 1.4 |
| 1 −2 0 | 4.3189 | 20.55 | 2 | 31.5 | 0.9 | 25.7 | 9.2 |
| 1 −2 1 | 4.2877 | 20.70 | 2 | 15.4 | 0.2 | 32.1 | 14.1 |
| 1 0 −3 | 4.0123 | 22.14 | 2 | 59.8 | 2.6 | 20.5 | 5.1 |
| −1 2 1 | 3.9550 | 22.46 | 2 | 107.6 | 8.3 | 38.3 | 17.2 |
| 1 1 −3 | 3.8845 | 22.88 | 2 | 151.7 | 15.9 | 74.6 | 62.9 |
| 1 −2 2 | 3.8844 | 22.88 | 2 | 272.2 | 51.3 | 53.9 | 32.9 |
| 1 2 −1 | 3.7582 | 23.65 | 2 | 149.0 | 14.3 | 22.6 | 5.4 |
| 0 1 3 | 3.7017 | 24.02 | 2 | 213.7 | 28.5 | 77.8 | 62.4 |
| 1 −1 3 | 3.6411 | 24.43 | 2 | 175.7 | 18.6 | 52.5 | 27.4 |
| 1 2 −2 | 3.6337 | 24.48 | 2 | 89.5 | 4.8 | 42.6 | 18.0 |
| 1 2 0 | 3.6046 | 24.68 | 2 | 411.7 | 100.0 | 101.2 | 100.0 |
| −1 1 3 | 3.5508 | 25.06 | 2 | 158.3 | 14.3 | 16.2 | 2.5 |
| 1 0 3 | 3.4721 | 25.64 | 2 | 57.4 | 1.8 | 24.4 | 5.4 |
| 0 1 −4 | 3.4714 | 25.64 | 2 | 141.7 | 10.9 | 21.8 | 4.3 |
| −1 2 2 | 3.4230 | 26.01 | 2 | 90.3 | 4.3 | 16.6 | 2.4 |
| 0 0 4 | 3.3560 | 26.54 | 2 | 104.6 | 5.5 | 9.2 | 0.7 |
| 2 0 −1 | 3.3526 | 26.57 | 2 | 112.5 | 6.4 | 13.4 | 1.5 |
| 1 −2 3 | 3.3472 | 26.61 | 2 | 287.3 | 41.6 | 91.6 | 71.0 |
| 2 −1 0 | 3.3452 | 26.63 | 2 | 187.3 | 17.6 | 36.0 | 10.9 |
| 1 2 −3 | 3.3010 | 26.99 | 2 | 122.9 | 7.4 | 46.5 | 17.8 |
| 0 3 0 | 3.2264 | 27.63 | 2 | 134.2 | 8.4 | 34.4 | 9.3 |
| 1 1 −4 | 3.2022 | 27.84 | 2 | 235.4 | 25.3 | 30.9 | 7.4 |
| 2 −1 1 | 3.1987 | 27.87 | 2 | 120.6 | 6.6 | 21.1 | 3.4 |
| 1 −3 1 | 3.1975 | 27.88 | 2 | 135.2 | 8.3 | 28.7 | 6.4 |
| 0 2 −4 | 3.1858 | 27.98 | 2 | 173.0 | 13.5 | 43.9 | 14.8 |
| 1 −3 0 | 3.1443 | 28.36 | 2 | 261.2 | 30.0 | 77.1 | 44.5 |
| 2 0 1 | 3.1181 | 28.61 | 2 | 109.2 | 5.2 | 28.4 | 6.0 |
| 1 −3 2 | 3.0778 | 28.99 | 2 | 193.3 | 15.7 | 64.8 | 30.1 |
| −2 1 2 | 3.0728 | 29.04 | 2 | 333.9 | 46.6 | 75.1 | 40.4 |
| 2 1 −1 | 3.0543 | 29.22 | 2 | 99.2 | 4.1 | 53.0 | 19.9 |
| 2 −2 0 | 3.0191 | 29.56 | 2 | 64.9 | 1.7 | 41.4 | 11.9 |
| 1 1 3 | 2.9905 | 29.85 | 2 | 99.5 | 3.9 | 44.9 | 13.7 |
| 2 1 −2 | 2.9777 | 29.98 | 2 | 174.2 | 11.8 | 50.2 | 17.0 |
| 2 −2 1 | 2.9622 | 30.14 | 2 | 70.2 | 1.9 | 55.5 | 20.5 |
| 0 3 1 | 2.9621 | 30.15 | 2 | 84.8 | 2.8 | 24.0 | 3.8 |
| 0 1 4 | 2.9368 | 30.41 | 2 | 296.3 | 33.2 | 82.7 | 44.9 |
| −2 2 1 | 2.9291 | 30.49 | 2 | 155.6 | 9.1 | 44.6 | 13.0 |
| 2 −1 2 | 2.9209 | 30.58 | 2 | 186.9 | 13.1 | 66.7 | 28.9 |
| 0 2 3 | 2.9190 | 30.60 | 2 | 74.1 | 2.1 | 28.4 | 5.2 |
| −1 1 4 | 2.9012 | 30.79 | 2 | 129.7 | 6.2 | 16.0 | 1.6 |
| 1 2 −4 | 2.9000 | 30.81 | 2 | 108.1 | 4.3 | 41.3 | 10.9 |
| 2 0 −3 | 2.8931 | 30.88 | 2 | 90.4 | 3.0 | 27.1 | 4.7 |
| 1 −3 3 | 2.8349 | 31.53 | 2 | 43.8 | 0.7 | 35.2 | 7.6 |
| 2 0 2 | 2.8122 | 31.79 | 2 | 292.3 | 29.4 | 74.2 | 33.3 |
| 1 3 −2 | 2.8093 | 31.83 | 2 | 60.2 | 1.2 | 49.9 | 15.0 |
| 0 1 −5 | 2.7863 | 32.10 | 2 | 179.1 | 10.8 | 27.3 | 4.4 |
| 2 1 −3 | 2.7792 | 32.18 | 2 | 178.1 | 10.6 | 48.4 | 13.8 |
| −2 1 3 | 2.7647 | 32.36 | 2 | 51.3 | 0.9 | 31.2 | 5.7 |
| 1 3 −3 | 2.6859 | 33.33 | 2 | 53.6 | 0.9 | 37.4 | 7.7 |
| 1 1 −5 | 2.6738 | 33.49 | 2 | 211.8 | 13.8 | 22.8 | 2.8 |
| 0 2 −5 | 2.6704 | 33.53 | 2 | 103.7 | 3.3 | 28.3 | 4.4 |
| −1 3 2 | 2.6620 | 33.64 | 2 | 247.3 | 18.6 | 26.9 | 3.9 |
| 0 3 2 | 2.6446 | 33.87 | 2 | 101.1 | 3.1 | 32.6 | 5.7 |
| 2 2 −1 | 2.6102 | 34.33 | 2 | 90.9 | 2.4 | 41.1 | 8.8 |
| 2 0 −4 | 2.5702 | 34.88 | 2 | 117.4 | 3.9 | 7.4 | 0.3 |
| 1 1 4 | 2.5137 | 35.69 | 2 | 153.9 | 6.3 | 17.5 | 1.5 |
| 0 4 −2 | 2.4998 | 35.89 | 2 | 210.2 | 11.7 | 26.2 | 3.3 |
| 2 0 3 | 2.4912 | 36.02 | 2 | 160.1 | 6.7 | 4.8 | 0.1 |
| 1 3 −4 | 2.4873 | 36.08 | 2 | 116.7 | 3.6 | 41.4 | 8.2 |
| 1 2 3 | 2.4842 | 36.13 | 2 | 61.4 | 1.0 | 31.7 | 4.8 |
| 2 −3 2 | 2.4786 | 36.21 | 2 | 146.6 | 5.6 | 19.2 | 1.7 |
| 0 2 4 | 2.4660 | 36.40 | 2 | 42.3 | 0.5 | 31.4 | 4.6 |
| 1 −4 2 | 2.4529 | 36.61 | 2 | 145.1 | 5.3 | 27.5 | 3.5 |
| 0 4 0 | 2.4198 | 37.12 | 2 | 87.1 | 1.9 | 47.5 | 10.2 |
| 0 4 −3 | 2.4162 | 37.18 | 2 | 223.2 | 12.2 | 40.7 | 7.5 |
| −1 3 3 | 2.3719 | 37.90 | 2 | 69.2 | 1.1 | 39.1 | 6.7 |
| 1 0 5 | 2.3657 | 38.01 | 2 | 75.9 | 1.3 | 31.7 | 4.4 |
| 0 1 −6 | 2.3204 | 38.78 | 2 | 126.5 | 3.6 | 36.8 | 5.7 |
| 2 0 −5 | 2.2682 | 39.71 | 2 | 164.4 | 5.7 | 5.1 | 0.1 |
| 1 3 −5 | 2.2602 | 39.85 | 2 | 210.8 | 9.3 | 49.3 | 9.7 |
| 2 1 3 | 2.2597 | 39.86 | 2 | 148.7 | 4.6 | 19.7 | 1.5 |
| −2 2 4 | 2.2158 | 40.69 | 2 | 146.1 | 4.3 | 23.8 | 2.2 |
| 1 1 5 | 2.1527 | 41.93 | 2 | 115.2 | 2.5 | 32.1 | 3.8 |
| 3 −2 1 | 2.1383 | 42.23 | 2 | 156.9 | 4.5 | 23.1 | 1.9 |
| 3 1 −2 | 2.1099 | 42.83 | 2 | 246.1 | 10.8 | 31.5 | 3.5 |
| 1 4 −4 | 2.1049 | 42.93 | 2 | 191.6 | 6.5 | 26.2 | 2.4 |
| −3 2 2 | 2.0905 | 43.24 | 2 | 135.4 | 3.2 | 36.2 | 4.5 |
| 3 1 0 | 2.0784 | 43.51 | 2 | 75.3 | 1.0 | 44.4 | 6.7 |
| 1 3 3 | 2.0690 | 43.72 | 2 | 85.1 | 1.2 | 38.7 | 5.1 |
| 0 3 4 | 2.0659 | 43.78 | 2 | 88.9 | 1.3 | 36.1 | 4.4 |
| 3 −3 0 | 2.0127 | 45.00 | 2 | 126.0 | 2.5 | 53.3 | 9.2 |
| 1 −3 6 | 2.0097 | 45.08 | 2 | 97.0 | 1.5 | 41.8 | 5.6 |
| 1 −5 2 | 2.0072 | 45.13 | 2 | 137.8 | 3.0 | 38.7 | 4.8 |
| 0 1 −7 | 1.9852 | 45.66 | 2 | 139.1 | 3.0 | 45.5 | 6.5 |
| −2 2 5 | 1.9806 | 45.77 | 2 | 147.0 | 3.3 | 48.7 | 7.4 |
| 1 4 −5 | 1.9776 | 45.85 | 2 | 72.1 | 0.8 | 35.0 | 3.8 |
| 2 3 −5 | 1.9475 | 46.60 | 2 | 150.6 | 3.3 | 45.1 | 6.2 |
| 0 5 0 | 1.9358 | 46.90 | 2 | 158.1 | 3.6 | 39.6 | 4.7 |
| 3 2 −1 | 1.9319 | 47.00 | 2 | 148.4 | 3.2 | 42.8 | 5.5 |
| 1 0 −7 | 1.9238 | 47.21 | 2 | 116.7 | 2.0 | 55.3 | 9.1 |
| 0 3 −7 | 1.8849 | 48.24 | 2 | 152.0 | 3.2 | 42.1 | 5.1 |
| −1 5 1 | 1.8800 | 48.38 | 2 | 20.7 | 0.1 | 40.3 | 4.6 |
| −1 3 5 | 1.8754 | 48.50 | 2 | 184.0 | 4.6 | 63.8 | 11.5 |
| 2 4 −3 | 1.8649 | 48.79 | 2 | 105.4 | 1.5 | 43.6 | 5.3 |
| 1 3 4 | 1.8625 | 48.86 | 2 | 192.7 | 4.9 | 65.2 | 11.9 |
| 3 0 −5 | 1.8571 | 49.01 | 2 | 124.2 | 2.0 | 44.7 | 5.6 |
| 2 4 −1 | 1.8570 | 49.01 | 2 | 114.9 | 1.7 | 40.8 | 4.6 |
| 1 −4 6 | 1.8513 | 49.17 | 2 | 159.6 | 3.3 | 46.0 | 5.9 |
| 1 −1 7 | 1.8417 | 49.45 | 2 | 174.1 | 3.9 | 34.2 | 3.2 |
| 1 5 −3 | 1.8369 | 49.59 | 2 | 104.3 | 1.4 | 49.7 | 6.7 |
| 1 4 −6 | 1.8356 | 49.63 | 2 | 70.4 | 0.6 | 45.3 | 5.6 |
| 1 3 −7 | 1.8341 | 49.67 | 2 | 150.0 | 2.9 | 43.9 | 5.2 |
| 3 1 −5 | 1.8332 | 49.69 | 2 | 116.5 | 1.7 | 39.9 | 4.3 |
| 2 −2 6 | 1.8206 | 50.06 | 2 | 165.3 | 3.4 | 52.3 | 7.3 |
| −3 3 3 | 1.8178 | 50.14 | 2 | 153.9 | 3.0 | 62.9 | 10.6 |
| 2 1 5 | 1.8055 | 50.51 | 2 | 109.8 | 1.5 | 58.0 | 8.9 |
| 2 −5 3 | 1.8024 | 50.60 | 2 | 165.0 | 3.3 | 41.2 | 4.5 |
| 2 4 0 | 1.8023 | 50.60 | 2 | 221.3 | 6.0 | 50.0 | 6.6 |
| −1 4 4 | 1.7936 | 50.87 | 2 | 143.7 | 2.5 | 38.4 | 3.9 |
| 3 −4 2 | 1.7842 | 51.15 | 2 | 109.1 | 1.4 | 38.0 | 3.7 |
| −3 4 1 | 1.7799 | 51.29 | 2 | 147.6 | 2.6 | 38.0 | 3.7 |
| −2 2 6 | 1.7754 | 51.43 | 2 | 146.5 | 2.5 | 56.7 | 8.3 |
| 2 −3 6 | 1.7714 | 51.55 | 2 | 140.7 | 2.3 | 43.1 | 4.7 |
| 3 2 −5 | 1.7501 | 52.23 | 2 | 117.7 | 1.6 | 45.7 | 5.2 |
| 0 5 2 | 1.7401 | 52.55 | 2 | 160.8 | 2.9 | 56.2 | 7.8 |
| 0 1 −8 | 1.7332 | 52.77 | 2 | 105.3 | 1.2 | 52.5 | 6.8 |
| −3 4 2 | 1.7191 | 53.24 | 2 | 177.7 | 3.4 | 48.7 | 5.8 |
| 3 2 2 | 1.7136 | 53.43 | 2 | 200.2 | 4.3 | 58.1 | 8.2 |
| 1 −4 7 | 1.6882 | 54.30 | 2 | 174.1 | 3.2 | 48.7 | 5.6 |
| −4 2 2 | 1.6477 | 55.75 | 2 | 152.9 | 2.3 | 45.9 | 4.8 |
| 4 −2 1 | 1.6470 | 55.77 | 2 | 135.9 | 1.8 | 50.2 | 5.7 |
| −4 1 3 | 1.6453 | 55.83 | 2 | 158.9 | 2.5 | 45.1 | 4.6 |
| 4 0 1 | 1.6203 | 56.77 | 2 | 173.1 | 2.8 | 48.0 | 5.1 |
| 0 4 −8 | 1.5929 | 57.84 | 2 | 66.0 | 0.4 | 45.5 | 4.4 |
| 1 −6 5 | 1.5726 | 58.66 | 2 | 114.8 | 1.2 | 48.5 | 4.9 |
| 1 6 −3 | 1.5670 | 58.89 | 2 | 152.8 | 2.0 | 43.2 | 3.9 |
| 3 −4 5 | 1.5571 | 59.30 | 2 | 94.9 | 0.8 | 43.0 | 3.8 |
| 3 3 −6 | 1.5522 | 59.51 | 2 | 142.1 | 1.7 | 57.9 | 6.8 |
| 0 5 −8 | 1.4789 | 62.78 | 2 | 94.7 | 0.7 | 49.7 | 4.6 |
| −2 6 2 | 1.4707 | 63.17 | 2 | 144.7 | 1.6 | 46.6 | 4.1 |
| 2 −7 4 | 1.3699 | 68.43 | 2 | 138.5 | 1.2 | 49.5 | 4.1 |

### Limits

As a test, six supercells were drawn from the harmonic phonons' own distribution of displacements, with zero-point motion. This is the rms force that the harmonic constants miss in them, as a share of the whole, at the first of 100, 300 and 600 K where it passes 40%. A large share need not shift an element's mean frequency much.

| T (K) | All atoms of S2 | H | Ca | Rb | Sn |
| --- | --- | --- | --- | --- | --- |
| 100 | 74% | 80% | 39% | 45% | 43% |

Texture, absorption, anomalous scattering and diffuse scattering are left out. In S2 74% of the rms force at 100 K isn't harmonic, so its values at that temperature and above are rough. No separate long-range electric term is added to the phonons, so the splitting of longitudinal from transverse optical modes is missing at Γ and rough near it. Ordinary hydrogen gives neutrons a large incoherent background, and the deuteride's strengths would differ.
